# Simulated properties of Mg3TeI10, polymorph S3

The nominal charges in Mg3TeI10 are Mg +2, Te +4 and I -1. A structure search gave the polymorphs and their orderings their names. “The learned potential” is the interatomic potential of that search. These logs supplement a report on the compound, whose other calculations supply the inputs that aren't derived here.

S3, an ordered state, as relaxed in r²SCAN+rVV10 with no U, in fractional coordinates:
P-1; a 7.224, b 11.042, c 14.337, α 93.2, β 104.3, γ 109.1
Mg 1e 0.500 0.500 0.000
Mg 2i 0.100 0.700 0.000
Mg 2i 0.699 0.900 0.999
Mg 1b 0.000 0.000 0.500
Te 2i 0.614 0.228 0.500
I 2i 0.359 0.674 0.878
I 2i 0.238 0.522 0.121
I 2i 0.065 0.572 0.374
I 2i 0.836 0.725 0.120
I 2i 0.662 0.776 0.376
I 2i 0.242 0.975 0.372
I 2i 0.862 0.175 0.376
I 2i 0.437 0.923 0.121
I 2i 0.469 0.379 0.374
I 2i 0.963 0.876 0.879
Mg has 6 I at 2.88–2.94 Å; Te has 6 I at 2.77–3.24 Å.
By those neighbours, the Mg polyhedra share edges with one another and form isolated groups and sheets; the Te polyhedra share edges with one another and form isolated groups. All the bonds between cations and anions together form chains and sheets.

A calculation below may use another cell or other axes, or relax the structure again.

## Thermal expansion and heat capacity of polymorph S3

The phonons here are calculated in the learned interatomic potential that was used for the structure search.

A harmonic crystal doesn't expand. A real one does because its frequencies change with strain, so that straining it can lower the phonons' free energy at the cost of some elastic energy. Two routes are taken. The first expands to first order about the static structure, which gives every direction. The second finds the least of the free energy over several volumes, which also gives the bulk modulus against temperature, but it keeps the static shape of the cell at each volume. Neither includes the change of frequency that the phonons' own amplitudes bring.

### Polymorph S3

The structure (P-1, 28 atoms) was taken from DFT and relaxed again in the learned potential, since phonons need a structure at rest in the forces that are used. Its volume went from 36.978 to 36.004 Å³ per atom, a change of −2.6%, and the furthest that an atom moved within the cell was 0.043 Å. The conventional cell is then a = 7.165, b = 10.955 and c = 14.220 Å, with α = 93.1°, β = 104.8° and γ = 109.1°.

The force constants come from moving each of the 28 atoms of the primitive cell by ±0.02 Å along three axes, in a supercell of 196 atoms whose shortest repeat is 18.4 Å. On a mesh of 12×8×6 wave vectors, which avoids Γ, the frequencies reach 8.33 THz and average 3.16 THz. The lowest is 0.09 THz, so none is imaginary.

The mesh's modes are spread as follows, per atom of the crystal. Each mode is divided among the elements by their shares of its kinetic energy.

| Frequency (THz) | All | Mg | Te | I |
| --- | --- | --- | --- | --- |
| 0.00 to 0.28 | 0.0041 | 0.0002 | 0.0004 | 0.0035 |
| 0.28 to 0.56 | 0.0249 | 0.0010 | 0.0028 | 0.0211 |
| 0.56 to 0.83 | 0.0725 | 0.0026 | 0.0087 | 0.0612 |
| 0.83 to 1.11 | 0.1472 | 0.0050 | 0.0124 | 0.1297 |
| 1.11 to 1.39 | 0.2025 | 0.0054 | 0.0112 | 0.1859 |
| 1.39 to 1.67 | 0.2445 | 0.0079 | 0.0151 | 0.2215 |
| 1.67 to 1.94 | 0.2013 | 0.0115 | 0.0039 | 0.1858 |
| 1.94 to 2.22 | 0.3863 | 0.0088 | 0.0115 | 0.3660 |
| 2.22 to 2.50 | 0.2769 | 0.0073 | 0.0070 | 0.2626 |
| 2.50 to 2.78 | 0.1250 | 0.0039 | 0.0061 | 0.1150 |
| 2.78 to 3.06 | 0.2076 | 0.0045 | 0.0106 | 0.1924 |
| 3.06 to 3.33 | 0.1786 | 0.0005 | 0.0002 | 0.1779 |
| 3.33 to 3.61 | 0.0781 | 0.0018 | 0.0036 | 0.0726 |
| 3.61 to 3.89 | 0.0229 | 0.0047 | 0.0097 | 0.0085 |
| 3.89 to 4.17 | 0.0179 | 0.0024 | 0.0095 | 0.0060 |
| 4.17 to 4.45 | 0.0118 | 0.0011 | 0.0069 | 0.0039 |
| 4.45 to 4.72 | 0.0062 | 0.0007 | 0.0036 | 0.0019 |
| 4.72 to 5.00 | 0.0216 | 0.0006 | 0.0107 | 0.0103 |
| 5.00 to 5.28 | 0.1787 | 0.0937 | 0.0366 | 0.0483 |
| 5.28 to 5.56 | 0.1460 | 0.0956 | 0.0224 | 0.0280 |
| 5.56 to 5.83 | 0.0468 | 0.0332 | 0.0061 | 0.0074 |
| 5.83 to 6.11 | 0.0904 | 0.0767 | 0.0045 | 0.0091 |
| 6.11 to 6.39 | 0.0568 | 0.0447 | 0.0060 | 0.0061 |
| 6.39 to 6.67 | 0.0208 | 0.0185 | 0.0004 | 0.0019 |
| 6.67 to 6.95 | 0.0296 | 0.0270 | 0.0004 | 0.0023 |
| 6.95 to 7.22 | 0.0647 | 0.0566 | 0.0030 | 0.0051 |
| 7.22 to 7.50 | 0.0574 | 0.0531 | 0.0005 | 0.0038 |
| 7.50 to 7.78 | 0.0574 | 0.0537 | 0.0003 | 0.0034 |
| 7.78 to 8.06 | 0.0162 | 0.0152 | 0.0000 | 0.0010 |
| 8.06 to 8.34 | 0.0052 | 0.0047 | 0.0000 | 0.0005 |

#### Heat capacity and entropy

With x = hν/kT, a mode adds k·x²eˣ/(eˣ − 1)² to the heat capacity, k[x/(eˣ − 1) − ln(1 − e⁻ˣ)] to the entropy, and hν/2 + kT ln(1 − e⁻ˣ) to the free energy. These are averaged over the mesh, and given per atom. The mean square frequency is 13.71 THz², which corresponds to a Debye temperature of (h/k)·√(5⟨ν²⟩/3) = 229 K.

| T (K) | Free energy (meV) | Energy (meV) | Entropy (k) | Cv (k) | Cv (J/(g K)) |
| --- | --- | --- | --- | --- | --- |
| 0 | 19.60 | 19.60 | 0.0000 | 0.0000 | 0.0000 |
| 30 | 19.15 | 20.57 | 0.5460 | 0.9999 | 0.0792 |
| 40 | 18.54 | 21.59 | 0.8865 | 1.3696 | 0.1085 |
| 50 | 17.63 | 22.90 | 1.2242 | 1.6561 | 0.1312 |
| 75 | 14.14 | 27.04 | 1.9959 | 2.1383 | 0.1694 |
| 100 | 9.11 | 31.97 | 2.6531 | 2.4194 | 0.1916 |
| 125 | 2.78 | 37.38 | 3.2128 | 2.5899 | 0.2051 |
| 150 | −4.68 | 43.09 | 3.6952 | 2.6979 | 0.2137 |
| 200 | −22.38 | 55.00 | 4.4901 | 2.8191 | 0.2233 |
| 250 | −43.14 | 67.30 | 5.1264 | 2.8806 | 0.2282 |
| 300 | −66.40 | 79.79 | 5.6550 | 2.9156 | 0.2309 |
| 350 | −91.76 | 92.40 | 6.1062 | 2.9373 | 0.2327 |
| 400 | −118.94 | 105.09 | 6.4994 | 2.9516 | 0.2338 |
| 450 | −147.71 | 117.83 | 6.8477 | 2.9616 | 0.2346 |
| 500 | −177.90 | 130.61 | 7.1601 | 2.9688 | 0.2352 |
| 600 | −242.00 | 156.24 | 7.7023 | 2.9782 | 0.2359 |
| 700 | −310.41 | 181.93 | 8.1618 | 2.9839 | 0.2364 |
| 800 | −382.50 | 207.66 | 8.5605 | 2.9876 | 0.2366 |
| 900 | −457.81 | 233.41 | 8.9126 | 2.9902 | 0.2368 |
| 1000 | −535.99 | 259.19 | 9.2277 | 2.9920 | 0.2370 |

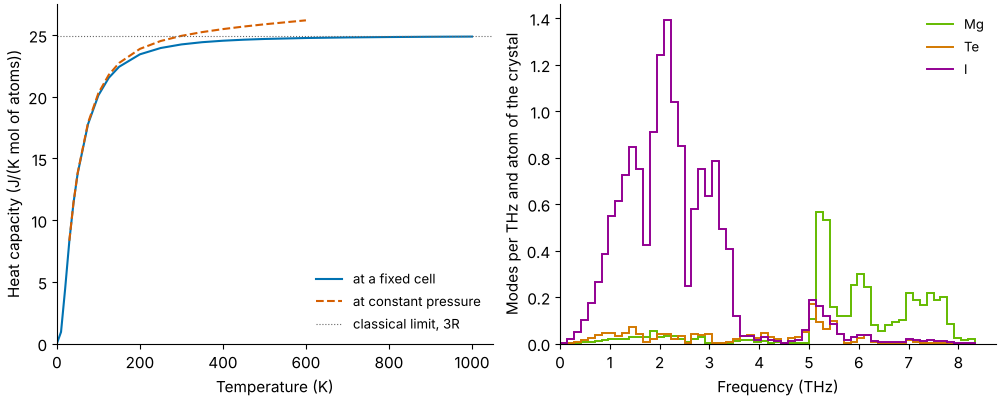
The lattice's heat capacity in S3 (left), and the density of the phonons from which it comes, divided among the elements by their shares of each mode's kinetic energy (right). The curve at constant pressure ends before the strain from warming passes 1.7% in the mean or 3% in one direction.

#### Stiffness

The cell was strained by ±0.6% in each of the six Voigt directions, with shears as engineering strains, and its atoms were relaxed each time. x, y and z are the Cartesian axes in which the conventional cell's unit vectors are a = (−1.000, 0.000, 0.000), b = (0.327, 0.945, 0.000), c = (0.256, −0.146, −0.956). Stresses are in GPa, and positive in tension.

| Strain | xx | yy | zz | yz | xz | xy | Energy (meV/atom) | Largest shift (Å) |
| --- | --- | --- | --- | --- | --- | --- | --- | --- |
| +xx | 0.245 | 0.071 | 0.034 | 0.000 | −0.007 | 0.000 | 0.167 | 0.009 |
| −xx | −0.257 | −0.074 | −0.036 | 0.000 | 0.009 | 0.000 | 0.173 | 0.009 |
| +yy | 0.071 | 0.234 | 0.036 | 0.000 | 0.008 | 0.000 | 0.160 | 0.011 |
| −yy | −0.074 | −0.250 | −0.039 | 0.000 | −0.009 | 0.000 | 0.167 | 0.010 |
| +zz | 0.033 | 0.035 | 0.128 | 0.000 | 0.001 | 0.000 | 0.089 | 0.008 |
| −zz | −0.037 | −0.040 | −0.140 | 0.000 | −0.001 | 0.000 | 0.094 | 0.008 |
| +yz | 0.000 | 0.000 | −0.002 | 0.031 | −0.001 | 0.006 | 0.022 | 0.010 |
| −yz | 0.000 | 0.000 | −0.002 | −0.031 | −0.001 | −0.006 | 0.022 | 0.010 |
| +xz | −0.008 | 0.008 | −0.001 | 0.000 | 0.033 | 0.000 | 0.023 | 0.009 |
| −xz | 0.008 | −0.009 | −0.003 | 0.000 | −0.031 | 0.000 | 0.022 | 0.009 |
| +xy | −0.002 | −0.001 | 0.000 | 0.006 | 0.000 | 0.088 | 0.061 | 0.008 |
| −xy | −0.002 | −0.001 | 0.000 | −0.007 | 0.000 | −0.088 | 0.061 | 0.008 |

Each column of the stiffness is the difference between two such stresses over 0.012. So C₁₁ = (0.245 − (−0.257))/0.012 = 41.8 GPa. Making the matrix symmetric and giving it the relaxed structure's symmetry changes no entry by more than 0.1 GPa.

| C (GPa) | xx | yy | zz | yz | xz | xy |
| --- | --- | --- | --- | --- | --- | --- |
| xx | 41.8 | 12.1 | 5.8 | 0.0 | −1.3 | 0.0 |
| yy | 12.1 | 40.3 | 6.3 | 0.0 | 1.4 | 0.0 |
| zz | 5.8 | 6.3 | 22.4 | 0.0 | 0.2 | 0.0 |
| yz | 0.0 | 0.0 | 0.0 | 5.1 | 0.0 | 1.1 |
| xz | −1.3 | 1.4 | 0.2 | 0.0 | 5.3 | 0.0 |
| xy | 0.0 | 0.0 | 0.0 | 1.1 | 0.0 | 14.7 |

Its least eigenvalue is 5.0 GPa, so it resists every strain. Its inverse is the compliance S, and one over the sum of S's upper left nine entries is the static bulk modulus under even pressure, 15.1 GPa.

#### Grüneisen parameters

The force constants were calculated again in each of the twelve strained cells. A mode with eigenvector e and angular frequency ω then has γᵢ = −⟨e|∂D/∂εᵢ|e⟩/(2ω²) = −∂ln ω/∂εᵢ, where D is the dynamical matrix, and its volume parameter is the mean of γ along x, y and z. The optical modes at Γ are these. Modes within 0.005 THz share their mean. No separate long-range electric term is added to the phonons, so the splitting of longitudinal from transverse optical modes is missing at Γ and rough near it.

| Mode | THz | Mostly | γ xx | γ yy | γ zz | γ volume |
| --- | --- | --- | --- | --- | --- | --- |
| 4 | 0.51 | I 86% | 2.80 | 1.59 | 9.01 | 4.47 |
| 5 | 0.54 | I 85% | 1.77 | 2.49 | 8.88 | 4.38 |
| 6 | 0.99 | I 88% | 1.89 | 1.79 | 4.59 | 2.76 |
| 7 | 1.09 | I 85% | 2.61 | 2.66 | 8.44 | 4.57 |
| 8 | 1.11 | I 85% | 2.77 | 1.95 | 1.62 | 2.11 |
| 9 | 1.11 | I 98% | 2.77 | 1.95 | 1.62 | 2.11 |
| 10 | 1.27 | I 98% | 1.36 | 1.65 | 1.50 | 1.50 |
| 11 | 1.32 | I 95% | 1.48 | 2.32 | 0.88 | 1.56 |
| 12 | 1.33 | I 96% | 2.49 | 0.95 | 0.87 | 1.44 |
| 13 | 1.36 | I 95% | 4.07 | 3.00 | 1.47 | 2.85 |
| 14 | 1.42 | I 91% | 1.03 | 1.82 | 1.46 | 1.44 |
| 15 | 1.45 | I 92% | 0.94 | 1.85 | 1.97 | 1.59 |
| 16 | 1.56 | I 81% | 1.30 | 2.09 | 1.49 | 1.63 |
| 17 | 1.57 | I 86% | 1.30 | 2.09 | 1.49 | 1.63 |
| 18 | 1.60 | I 88% | 1.04 | 1.82 | 0.64 | 1.17 |
| 19 | 1.69 | I 96% | 1.95 | 2.92 | 1.06 | 1.98 |
| 20 | 1.84 | I 95% | 1.39 | 0.33 | 0.41 | 0.71 |
| 21 | 1.88 | I 95% | 1.01 | 0.32 | 0.44 | 0.59 |
| 22 | 1.90 | I 95% | 2.12 | 1.13 | 0.39 | 1.21 |
| 23 | 1.91 | I 94% | 2.11 | 1.18 | 0.58 | 1.29 |
| 24 | 1.95 | I 93% | 1.41 | 0.46 | 0.82 | 0.90 |
| 25 | 1.95 | I 91% | 1.41 | 0.46 | 0.82 | 0.90 |
| 26 | 1.96 | I 97% | 0.09 | 1.45 | 1.00 | 0.85 |
| 27 | 1.96 | I 98% | 1.48 | 0.29 | 1.08 | 0.95 |
| 28 | 1.99 | I 83% | 0.05 | 0.74 | 0.96 | 0.58 |
| 29 | 2.04 | I 98% | 1.00 | 1.30 | 1.13 | 1.14 |
| 30 | 2.05 | I 85% | 0.07 | 1.22 | 0.23 | 0.51 |
| 31 | 2.07 | I 97% | 1.05 | 2.04 | 0.40 | 1.16 |
| 32 | 2.17 | I 99% | 1.82 | 0.97 | 0.81 | 1.20 |
| 33 | 2.21 | I 93% | 0.86 | 1.62 | 0.29 | 0.93 |
| 34 | 2.25 | I 93% | 1.21 | 2.19 | 0.70 | 1.37 |
| 35 | 2.27 | I 96% | 1.31 | 2.52 | 0.93 | 1.59 |
| 36 | 2.29 | I 96% | 1.07 | 2.17 | 1.14 | 1.46 |
| 37 | 2.32 | I 95% | 1.47 | 1.11 | 1.00 | 1.19 |
| 38 | 2.32 | I 92% | 1.47 | 1.11 | 1.00 | 1.19 |
| 39 | 2.34 | I 94% | 1.04 | 0.65 | 1.01 | 0.90 |
| 40 | 2.35 | I 91% | 1.04 | 0.65 | 1.01 | 0.90 |
| 41 | 2.42 | I 92% | 1.17 | 0.59 | 0.52 | 0.76 |
| 42 | 2.43 | I 96% | 1.17 | 0.59 | 0.52 | 0.76 |
| 43 | 2.43 | I 95% | 1.17 | 0.59 | 0.52 | 0.76 |
| 44 | 2.44 | I 97% | 1.31 | 0.53 | 0.60 | 0.81 |
| 45 | 2.48 | I 96% | 1.61 | 1.18 | 1.12 | 1.31 |
| 46 | 2.66 | I 79% | 0.65 | 1.33 | 0.67 | 0.88 |
| 47 | 2.70 | I 94% | 0.40 | 1.54 | 0.53 | 0.82 |
| 48 | 2.70 | I 94% | 0.39 | 1.53 | 0.65 | 0.85 |
| 49 | 2.80 | I 94% | 0.67 | 0.56 | 0.39 | 0.54 |
| 50 | 2.82 | I 94% | 0.66 | 0.57 | 0.49 | 0.57 |
| 51 | 2.90 | I 80% | 0.52 | 1.72 | 0.76 | 1.00 |
| 52 | 2.93 | I 90% | 0.69 | 1.31 | 0.91 | 0.97 |
| 53 | 2.98 | I 99% | 0.76 | 0.70 | 0.67 | 0.71 |
| 54 | 3.14 | I 100% | 0.69 | 1.06 | 0.54 | 0.77 |
| 55 | 3.14 | I 100% | 0.69 | 1.06 | 0.54 | 0.77 |
| 56 | 3.17 | I 99% | 1.41 | 0.77 | 0.48 | 0.88 |
| 57 | 3.18 | I 100% | 1.26 | 0.84 | 0.57 | 0.89 |
| 58 | 3.30 | I 100% | 0.73 | 0.71 | 0.80 | 0.75 |
| 59 | 3.39 | I 99% | 1.14 | 0.03 | 0.22 | 0.47 |
| 60 | 3.48 | I 99% | 1.22 | 0.31 | 0.45 | 0.66 |
| 61 | 3.54 | I 42% | 1.72 | 2.27 | 0.46 | 1.48 |
| 62 | 4.27 | Te 66% | 0.94 | 0.02 | 0.20 | 0.39 |
| 63 | 4.88 | I 58% | −0.01 | 0.27 | 0.24 | 0.17 |
| 64 | 5.02 | Te 51% | 0.14 | 0.43 | 0.25 | 0.28 |
| 65 | 5.15 | Mg 86% | 3.57 | 1.25 | 0.47 | 1.76 |
| 66 | 5.16 | Mg 88% | 1.38 | 2.79 | 0.52 | 1.56 |
| 67 | 5.23 | Mg 87% | 2.45 | 1.84 | 0.64 | 1.65 |
| 68 | 5.27 | Mg 87% | 0.49 | 3.61 | 0.57 | 1.56 |
| 69 | 5.28 | Mg 90% | 2.76 | 0.37 | 0.72 | 1.28 |
| 70 | 5.34 | Te 47% | 0.64 | 0.48 | 0.27 | 0.46 |
| 71 | 5.39 | Mg 87% | 0.36 | 2.98 | 0.84 | 1.39 |
| 72 | 5.49 | Te 55% | 0.12 | 0.35 | 0.26 | 0.24 |
| 73 | 5.87 | Mg 91% | 0.46 | 2.55 | 0.58 | 1.20 |
| 74 | 5.88 | Mg 92% | 0.97 | 1.60 | 0.59 | 1.05 |
| 75 | 5.91 | Mg 90% | 0.45 | 2.51 | 0.61 | 1.19 |
| 76 | 6.14 | Mg 90% | 3.66 | −0.78 | 0.40 | 1.09 |
| 77 | 6.16 | Mg 89% | 3.46 | −0.65 | 0.42 | 1.08 |
| 78 | 6.19 | Mg 66% | 0.70 | 1.12 | 0.24 | 0.69 |
| 79 | 7.03 | Mg 78% | 1.32 | −0.19 | 0.33 | 0.49 |
| 80 | 7.07 | Mg 95% | 0.89 | 1.19 | 0.22 | 0.77 |
| 81 | 7.12 | Mg 95% | 1.10 | 0.91 | 0.35 | 0.79 |
| 82 | 7.19 | Mg 94% | 0.27 | 1.60 | 0.35 | 0.74 |
| 83 | 7.22 | Mg 94% | 0.45 | 1.43 | 0.42 | 0.77 |
| 84 | 8.36 | Mg 90% | 1.14 | 1.14 | −0.04 | 0.75 |

Over the whole mesh, with the branches numbered by frequency at each wave vector:

| Branch | Range (THz) | Mean γ | Its standard deviation | Heat capacity at 300 K (k) | Mostly |
| --- | --- | --- | --- | --- | --- |
| 1 | 0.09 to 0.89 | 3.23 | 1.45 | 0.996 | I 83% |
| 2 | 0.12 to 0.92 | 3.05 | 0.56 | 0.999 | I 84% |
| 3 | 0.19 to 0.99 | 2.82 | 0.53 | 0.999 | I 87% |
| 4 | 0.43 to 1.02 | 2.73 | 0.60 | 0.998 | I 87% |
| 5 | 0.50 to 1.08 | 2.67 | 0.59 | 0.998 | I 88% |
| 6 | 0.77 to 1.12 | 2.60 | 0.63 | 0.998 | I 89% |
| 7 | 0.92 to 1.18 | 2.30 | 0.60 | 0.998 | I 90% |
| 8 | 1.01 to 1.24 | 2.04 | 0.41 | 0.997 | I 91% |
| 9 | 1.06 to 1.28 | 1.92 | 0.33 | 0.997 | I 92% |
| 10 | 1.13 to 1.30 | 1.75 | 0.26 | 0.997 | I 92% |
| 11 | 1.23 to 1.38 | 1.73 | 0.24 | 0.996 | I 91% |
| 12 | 1.27 to 1.41 | 1.79 | 0.35 | 0.996 | I 91% |
| 13 | 1.33 to 1.44 | 1.70 | 0.34 | 0.996 | I 91% |
| 14 | 1.36 to 1.49 | 1.54 | 0.34 | 0.996 | I 90% |
| 15 | 1.40 to 1.52 | 1.43 | 0.19 | 0.995 | I 89% |
| 16 | 1.45 to 1.55 | 1.42 | 0.21 | 0.995 | I 90% |
| 17 | 1.49 to 1.60 | 1.39 | 0.24 | 0.995 | I 92% |
| 18 | 1.53 to 1.64 | 1.29 | 0.15 | 0.995 | I 92% |
| 19 | 1.55 to 1.69 | 1.42 | 0.19 | 0.994 | I 92% |
| 20 | 1.61 to 1.83 | 1.30 | 0.21 | 0.994 | I 91% |
| 21 | 1.65 to 1.89 | 1.08 | 0.22 | 0.993 | I 92% |
| 22 | 1.67 to 1.91 | 0.96 | 0.24 | 0.993 | I 92% |
| 23 | 1.74 to 1.94 | 0.91 | 0.17 | 0.993 | I 93% |
| 24 | 1.80 to 1.97 | 0.98 | 0.15 | 0.992 | I 93% |
| 25 | 1.82 to 1.99 | 1.01 | 0.13 | 0.992 | I 93% |
| 26 | 1.87 to 2.02 | 1.03 | 0.17 | 0.992 | I 94% |
| 27 | 1.90 to 2.04 | 1.01 | 0.18 | 0.992 | I 94% |
| 28 | 1.92 to 2.06 | 1.02 | 0.17 | 0.991 | I 94% |
| 29 | 1.98 to 2.09 | 1.05 | 0.17 | 0.991 | I 95% |
| 30 | 1.99 to 2.13 | 1.04 | 0.17 | 0.991 | I 95% |
| 31 | 2.05 to 2.15 | 1.02 | 0.16 | 0.991 | I 95% |
| 32 | 2.06 to 2.18 | 0.98 | 0.16 | 0.991 | I 94% |
| 33 | 2.08 to 2.21 | 1.01 | 0.16 | 0.990 | I 95% |
| 34 | 2.10 to 2.26 | 1.05 | 0.21 | 0.990 | I 95% |
| 35 | 2.13 to 2.27 | 1.02 | 0.27 | 0.990 | I 95% |
| 36 | 2.15 to 2.30 | 1.11 | 0.22 | 0.990 | I 96% |
| 37 | 2.17 to 2.31 | 1.08 | 0.22 | 0.989 | I 96% |
| 38 | 2.19 to 2.33 | 1.09 | 0.23 | 0.989 | I 95% |
| 39 | 2.22 to 2.35 | 1.06 | 0.24 | 0.989 | I 95% |
| 40 | 2.26 to 2.40 | 1.05 | 0.23 | 0.988 | I 95% |
| 41 | 2.32 to 2.48 | 1.06 | 0.20 | 0.988 | I 95% |
| 42 | 2.38 to 2.50 | 1.13 | 0.12 | 0.988 | I 94% |
| 43 | 2.40 to 2.53 | 1.13 | 0.13 | 0.987 | I 94% |
| 44 | 2.44 to 2.60 | 1.15 | 0.19 | 0.987 | I 94% |
| 45 | 2.45 to 2.71 | 0.85 | 0.16 | 0.986 | I 95% |
| 46 | 2.58 to 2.77 | 0.82 | 0.10 | 0.985 | I 89% |
| 47 | 2.67 to 2.81 | 0.76 | 0.11 | 0.984 | I 91% |
| 48 | 2.70 to 2.83 | 0.73 | 0.11 | 0.984 | I 93% |
| 49 | 2.77 to 2.87 | 0.71 | 0.12 | 0.983 | I 92% |
| 50 | 2.80 to 2.91 | 0.73 | 0.14 | 0.983 | I 93% |
| 51 | 2.88 to 2.95 | 0.97 | 0.07 | 0.982 | I 88% |
| 52 | 2.92 to 2.99 | 0.87 | 0.06 | 0.981 | I 96% |
| 53 | 2.98 to 3.05 | 0.88 | 0.08 | 0.981 | I 95% |
| 54 | 3.07 to 3.17 | 0.82 | 0.07 | 0.979 | I 100% |
| 55 | 3.11 to 3.19 | 0.78 | 0.07 | 0.979 | I 100% |
| 56 | 3.16 to 3.21 | 0.75 | 0.06 | 0.979 | I 100% |
| 57 | 3.18 to 3.25 | 0.82 | 0.08 | 0.978 | I 100% |
| 58 | 3.22 to 3.30 | 0.86 | 0.08 | 0.978 | I 100% |
| 59 | 3.37 to 3.48 | 0.50 | 0.02 | 0.975 | I 98% |
| 60 | 3.42 to 3.51 | 0.56 | 0.07 | 0.975 | I 98% |
| 61 | 3.55 to 4.01 | 1.18 | 0.21 | 0.970 | Te 43% |
| 62 | 4.05 to 4.82 | 0.53 | 0.19 | 0.960 | Te 58% |
| 63 | 4.88 to 5.11 | 0.40 | 0.38 | 0.948 | I 48% |
| 64 | 5.00 to 5.13 | 0.49 | 0.41 | 0.947 | I 43% |
| 65 | 5.10 to 5.22 | 1.33 | 0.41 | 0.945 | Mg 69% |
| 66 | 5.14 to 5.25 | 1.24 | 0.41 | 0.944 | Mg 64% |
| 67 | 5.19 to 5.28 | 1.23 | 0.37 | 0.943 | Mg 70% |
| 68 | 5.25 to 5.31 | 1.29 | 0.38 | 0.943 | Mg 72% |
| 69 | 5.28 to 5.35 | 1.22 | 0.39 | 0.942 | Mg 71% |
| 70 | 5.31 to 5.43 | 1.32 | 0.26 | 0.941 | Mg 81% |
| 71 | 5.38 to 5.56 | 0.95 | 0.50 | 0.939 | Mg 54% |
| 72 | 5.41 to 5.75 | 0.86 | 0.46 | 0.937 | Mg 50% |
| 73 | 5.53 to 6.07 | 1.14 | 0.28 | 0.932 | Mg 81% |
| 74 | 5.76 to 6.14 | 1.07 | 0.14 | 0.928 | Mg 86% |
| 75 | 5.86 to 6.21 | 0.98 | 0.14 | 0.926 | Mg 83% |
| 76 | 5.94 to 6.36 | 0.98 | 0.12 | 0.924 | Mg 82% |
| 77 | 5.98 to 6.75 | 0.90 | 0.11 | 0.920 | Mg 80% |
| 78 | 6.13 to 6.99 | 0.84 | 0.13 | 0.912 | Mg 87% |
| 79 | 6.69 to 7.16 | 0.69 | 0.18 | 0.902 | Mg 89% |
| 80 | 6.85 to 7.40 | 0.61 | 0.12 | 0.898 | Mg 88% |
| 81 | 7.01 to 7.52 | 0.69 | 0.08 | 0.895 | Mg 92% |
| 82 | 7.18 to 7.65 | 0.67 | 0.06 | 0.890 | Mg 92% |
| 83 | 7.26 to 7.77 | 0.68 | 0.06 | 0.885 | Mg 93% |
| 84 | 7.63 to 8.33 | 0.69 | 0.06 | 0.878 | Mg 93% |

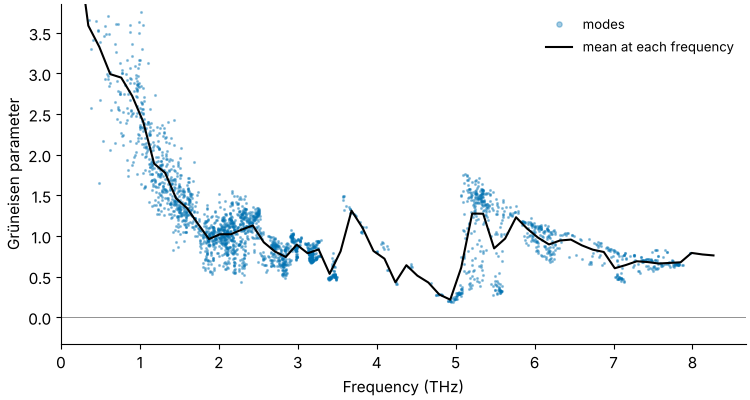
The volume Grüneisen parameters of 2,500 modes of S3 picked at random from the mesh, of which 14 lie outside the plot. A positive one softens as the crystal swells. Modes with a negative one hold 0.0% of the heat capacity at 300 K.

#### Expansion to first order

Warming at a fixed cell builds up a thermal pressure, positive in compression, whose slope with temperature is Σ c·γᵢ/V over the modes, where c is a mode's heat capacity. Letting the cell yield turns that into α = S·Σ c·γ/V. At 300 K, Cv = 2.9156 k per atom and V = 36.004 Å³ per atom, so Cv/V = 1.1181 MPa/K.

| Direction | γ, weighted by heat capacity | Thermal pressure's slope (MPa/K) | α (10⁻⁶/K) |
| --- | --- | --- | --- |
| xx | 1.310 | 1.465 | 23.29 |
| yy | 1.308 | 1.462 | 23.80 |
| zz | 0.960 | 1.073 | 35.20 |
| yz | 0.004 | 0.004 | 1.02 |
| xz | 0.011 | 0.012 | 0.76 |
| xy | 0.001 | 0.001 | 0.01 |

The first three add up to a volume coefficient of 82.3×10⁻⁶/K, and the shears are engineering strains. The tensor's principal values are 23.3, 23.8, 35.2×10⁻⁶/K. Zero-point motion alone swells the static cell by 0.50% in volume. The heat capacity at constant pressure adds T·V·α·C·α, which is 0.0835 k per atom at 300 K.

| T (K) | γ = αBV/Cv | α along a (10⁻⁶/K) | along b | along c | α volume | Volume over the static one (%) | Cp (J/(K mol of atoms)) |
| --- | --- | --- | --- | --- | --- | --- | --- |
| 30 | 1.551 | 9.12 | 8.89 | 20.43 | 39.26 | 0.551 | 8.328 |
| 40 | 1.409 | 11.84 | 11.79 | 24.28 | 48.88 | 0.596 | 11.419 |
| 50 | 1.330 | 13.92 | 14.00 | 26.78 | 55.77 | 0.648 | 13.821 |
| 75 | 1.229 | 17.45 | 17.74 | 30.17 | 66.52 | 0.802 | 17.890 |
| 100 | 1.182 | 19.54 | 19.92 | 31.77 | 72.41 | 0.977 | 20.293 |
| 125 | 1.157 | 20.82 | 21.24 | 32.64 | 75.87 | 1.162 | 21.777 |
| 150 | 1.142 | 21.64 | 22.08 | 33.16 | 78.02 | 1.355 | 22.742 |
| 200 | 1.126 | 22.55 | 23.01 | 33.71 | 80.41 | 1.752 | 23.879 |
| 250 | 1.119 | 23.02 | 23.48 | 33.98 | 81.61 | 2.157 | 24.519 |
| 300 | 1.115 | 23.29 | 23.75 | 34.14 | 82.28 | 2.567 | 24.936 |
| 350 | 1.112 | 23.45 | 23.91 | 34.23 | 82.70 | 2.980 | 25.241 |
| 400 | 1.110 | 23.56 | 24.02 | 34.29 | 82.98 | 3.394 | 25.484 |
| 450 | 1.109 | 23.64 | 24.10 | 34.33 | 83.17 | 3.809 | 25.689 |
| 500 | 1.108 | 23.69 | 24.15 | 34.36 | 83.31 | 4.225 | 25.871 |
| 600 | 1.107 | 23.76 | 24.23 | 34.40 | 83.49 | 5.059 | 26.194 |

Under 30 K the mesh is too coarse for the few modes that count. By 700 K the strain from warming has passed 1.7% in the mean or 3% in one direction, and a theory of first order gives no value.

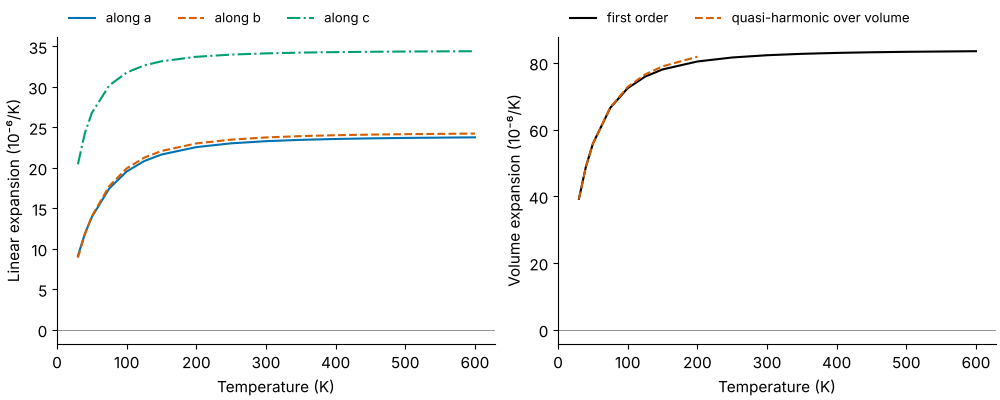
The coefficients of thermal expansion of S3, along the conventional cell's axes to first order (left) and of its volume (right). The first-order curves end before the strain from warming passes 1.7% in the mean or 3% in one direction. The quasi-harmonic curve ends where its least free energy leaves the volumes in the fit, or at 1,000 K.

#### The quasi-harmonic approximation over volume

At each of these volumes the cell's shape and the atoms were relaxed in the static potential, and the phonons were calculated again. Energies are in meV per atom, the static one being measured from the static minimum.

| Change (%) | Volume (Å³/atom) | Static energy | Static pressure (GPa) | Lowest mode (THz) | Mean (THz) | Phonons' free energy at 0 K | 300 K | 600 K | 900 K | In the fit |
| --- | --- | --- | --- | --- | --- | --- | --- | --- | --- | --- |
| −3.5 | 34.744 | 2.35 | 0.632 | 0.11 | 3.266 | 20.26 | −63.21 | −235.73 | −448.43 | yes |
| −2.0 | 35.284 | 0.73 | 0.335 | 0.10 | 3.218 | 19.96 | −64.63 | −238.51 | −452.59 | yes |
| −1.0 | 35.644 | 0.18 | 0.159 | 0.10 | 3.188 | 19.78 | −65.52 | −240.27 | −455.21 | yes |
| 0.0 | 36.004 | 0.00 | 0.000 | 0.09 | 3.160 | 19.60 | −66.40 | −242.00 | −457.81 | yes |
| 1.0 | 36.364 | 0.16 | −0.144 | 0.09 | 3.134 | 19.44 | −67.25 | −243.67 | −460.30 | yes |
| 2.0 | 36.724 | 0.63 | −0.272 | 0.06 | 3.109 | 19.29 | −68.06 | −245.25 | −462.65 | yes |
| 3.5 | 37.264 | 1.84 | −0.440 | 0.06i | 3.076 | 19.08 | −69.17 | −247.43 | −465.92 | no |
| 5.0 | 37.804 | 3.57 | −0.581 | 0.12i | 3.047 | 18.90 | −70.23 | −249.53 | −469.05 | no |
| 7.0 | 38.524 | 6.54 | −0.732 | 0.18i | 3.015 | 18.70 | −71.36 | −251.75 | −472.35 | no |
| 9.5 | 39.424 | 11.05 | −0.858 | 0.24i | 2.978 | 18.47 | −72.95 | −254.84 | −476.94 | no |

Modes that are imaginary or under 0.1 THz are left out of the sums, and take their entropy with them. So the fit uses the longest run of volumes round the static one in which a real lowest mode keeps a third of its frequency, the share that is left out changes by under 0.05%, the cell relaxed, and the results lie on smooth curves.

The static energy is fitted by a third-order Birch–Murnaghan curve, which gives the calculated pressures within 0.01 GPa, and the phonons' free energy by a parabola, which misses it at 300 K by at most 0.007 meV per atom. Their sum F is least at the equilibrium volume. There B = V·∂²F/∂V², α = (∂s/∂V)/B with s the entropy, and Cp = Cv + T·V·B·α².

| T (K) | Volume (Å³/atom) | B (GPa) | α volume (10⁻⁶/K) | The same to first order | Cp (J/(K mol of atoms)) |
| --- | --- | --- | --- | --- | --- |
| 0 | 36.1828 | 14.9 | 0.0 | 0.0 | 0.000 |
| 50 | 36.2362 | 14.7 | 55.7 | 55.8 | 13.880 |
| 75 | 36.2922 | 14.6 | 66.6 | 66.5 | 17.943 |
| 100 | 36.3560 | 14.4 | 72.8 | 72.4 | 20.336 |
| 125 | 36.4239 | 14.2 | 76.5 | 75.9 | 21.809 |
| 150 | 36.4951 | 14.1 | 78.9 | 78.0 | 22.762 |
| 200 | 36.6422 | 13.7 | 81.8 | 80.4 | 23.877 |

By 250 K the least free energy has left the volumes in the fit, and no value is given.

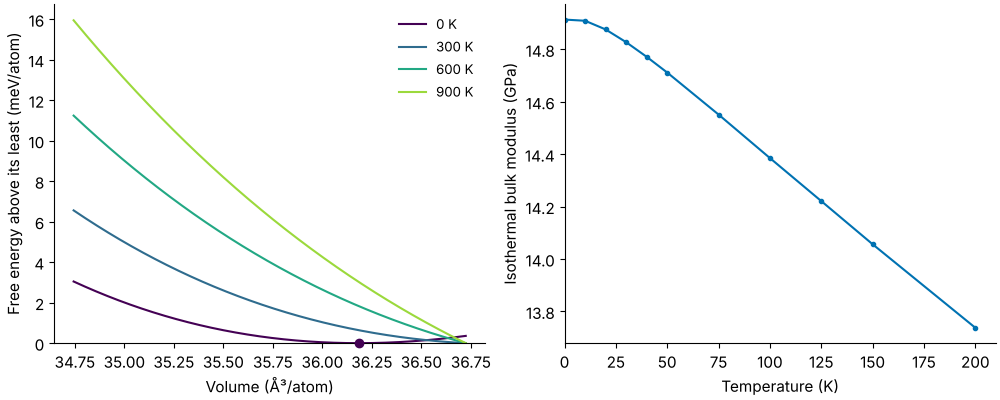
The fitted quasi-harmonic free energy of S3 against volume, each curve measured from its own lowest value, with a dot on each minimum that lies inside the range (left). The bulk modulus is the curvature at the minimum (right).

#### Error bars

The first-order calculation was repeated with a supercell of 84 atoms, a mesh of 10×6×4 and strains of ±1.0%. Its lowest mode is 0.33i THz. At 300 K the two runs give the following.

| Run | α along a (10⁻⁶/K) | along b | along c | α volume | γ = αBV/Cv | Static B (GPa) | Cp (J/(K mol of atoms)) | Entropy (J/(K mol of atoms)) |
| --- | --- | --- | --- | --- | --- | --- | --- | --- |
| Main | 23.29 | 23.75 | 34.14 | 82.28 | 1.11 | 15.14 | 24.94 | 47.02 |
| Repeated | 23.35 | 23.31 | 35.80 | 83.68 | 1.13 | 15.15 | 24.94 | 47.00 |

The route over volume ends at 200 K, so the two theories' difference there is carried to 300 K in proportion to the temperature.

| Value | Source | Arithmetic | Change |
| --- | --- | --- | --- |
| Volume expansion, first order (10⁻⁶/K) | supercell, mesh and strain | 83.68 − 82.28 | 1.40 |
| Volume expansion, first order (10⁻⁶/K) | the two theories | (81.83 − 80.41) × 300/200 | 2.13 |
| Grüneisen parameter, αBV/Cv | supercell, mesh and strain | 1.13 − 1.11 | 0.02 |
| Grüneisen parameter, αBV/Cv | the two theories | 2.13 × 0.0135, which is BV/Cv in 10⁶ K | 0.03 |
| Cp (J/(K mol of atoms)) | supercell, mesh and strain | 24.94 − 24.94 | 0.00 |
| Cp (J/(K mol of atoms)) | the expansion's bar | 2 × 2.55/82.28 × 0.69, which is Cp − Cv | 0.04 |
| Vibrational entropy (J/(K mol of atoms)) | supercell, mesh and strain | 47.00 − 47.02 | −0.02 |
| Static bulk modulus (GPa) | supercell, mesh and strain | 15.15 − 15.14 | 0.01 |

A value's bar is the root of the sum of the squares of its changes, and at least one in the last place that is printed.

### The polymorph's values

| At 300 K | Value | Error bar | The bar covers |
| --- | --- | --- | --- |
| Volume expansion, first order (10⁻⁶/K) | 82.3 | ±2.5 | supercell, mesh and strain; the two theories |
| Grüneisen parameter, αBV/Cv | 1.11 | ±0.04 | supercell, mesh and strain; the two theories |
| Cp (J/(K mol of atoms)) | 24.94 | ±0.04 | supercell, mesh and strain; the expansion's bar |
| Vibrational entropy (J/(K mol of atoms)) | 47.02 | ±0.02 | supercell, mesh and strain |
| Static bulk modulus (GPa) | 15.1 | ±0.1 | supercell, mesh and strain |
| Cp (J/(g K)) | 0.238 | ±0.001 | supercell, mesh and strain; the expansion's bar |
| Debye temperature of the hot limit, from the mean square frequency (K) | 229 | not calculated | nothing |

The linear expansion of S3 at 300 K, to first order and in 10⁻⁶/K, is:

| Run | Along a | Along b | Along c | Least principal value | Middle | Greatest |
| --- | --- | --- | --- | --- | --- | --- |
| Main | 23.3 | 23.7 | 34.1 | 23.3 | 23.8 | 35.2 |
| Repeated with other settings | 23.4 | 23.3 | 35.8 | 23.3 | 23.4 | 37.0 |

As a test, six supercells were drawn from the harmonic phonons' own distribution of displacements, with zero-point motion. This is the rms force that the harmonic constants miss in them, as a share of the whole, at the first of 100, 300 and 600 K where it passes 40%. A large share need not shift an element's mean frequency much.

| T (K) | All atoms of S3 | Mg | Te | I |
| --- | --- | --- | --- | --- |
| 600 | 41% | 49% | 32% | 39% |

No bar covers anharmonicity beyond the quasi-harmonic level or the functional's error. In S3 41% of the rms force at 600 K isn't harmonic, so its values at that temperature and above are rough. No separate long-range electric term is added to the phonons, so the splitting of longitudinal from transverse optical modes is missing at Γ and rough near it. Values above room temperature assume that the phase survives.

## Thermal conductivity of the lattice of polymorph S3

The phonons here are calculated in the learned interatomic potential that was used for the structure search.

Phonons carry heat in two ways. Each mode travels as a particle until it is scattered, which gives κ = Σ c·v·v·τ/V from its heat capacity c, group velocity v and lifetime τ. Where branches lie closer together than their widths, heat also passes between them like a wave. That second part, the coherence, comes from the terms of the Green–Kubo formula that join two different branches at one wave vector, each weighted by a Lorentzian of their difference in frequency with the sum of their widths. It is negligible in simple crystals, but its share grows with temperature, and it can dominate in large or soft cells. Both need the modes' widths, and so the cubic part of the energy.

### Polymorph S3

The structure (28 atoms in the primitive cell) is at rest in the potential, and its harmonic constants come from a supercell of 196 atoms.

#### How anharmonic it is

Six supercells were drawn at each temperature from the harmonic phonons' own distribution of displacements, with zero-point motion and without modes under 0.3 THz. The measure is the rms of the force that the harmonic constants miss, over the rms of the whole force. Perturbation theory is taken here to be rough where that passes 0.4.

| T (K) | All atoms | Mg | Te | I |
| --- | --- | --- | --- | --- |
| 100 | 0.193 | 0.221 | 0.123 | 0.197 |
| 300 | 0.287 | 0.341 | 0.222 | 0.280 |
| 600 | 0.412 | 0.492 | 0.323 | 0.393 |

#### Third-order force constants

Each atom of the primitive cell was moved by ±0.03 Å along each axis, together with each atom within 6.62 Å of it, in a supercell of 84 atoms. That took 32,112 supercells. From the force F on a third atom, Φ = −[F(+,+) − F(+,−) − F(−,+) + F(−,−)]/(4h²), where h is the step. The constants were kept for the 15,040 ordered sets of three atoms, the first in the primitive cell, that all lie within that range of one another. They should not depend on the order of the three, and averaging over the orders changed them by 0.87%. They should also sum to zero over any one atom, since moving the whole crystal costs nothing. The cut-off breaks that rule slightly, and restoring it changed them by 1.78%.

#### Widths

A mode decays into two others, or merges with one, at a rate given by the golden rule, and its width is that rate over 2π. The sum runs over a mesh of 216 wave vectors, of which 110 are distinct, with tetrahedra for the conservation of energy. Natural isotopes add a width that doesn't depend on temperature. Widths here are full widths in THz, and a lifetime is τ = 1/(2π × width). These are the optical modes at Γ. The rule fails for a mode that is wider than its frequency, and overstates the isotopes' width in a flat branch. No separate long-range electric term is added to the phonons, so the splitting of longitudinal from transverse optical modes is missing at Γ and rough near it.

| Mode | THz | Width at 100 K | 300 K | 600 K | From isotopes | Lifetime at 300 K (ps) |
| --- | --- | --- | --- | --- | --- | --- |
| 4 | 0.51 | 0.0059 | 0.0183 | 0.0368 | 0.0000 | 8.68 |
| 5 | 0.54 | 0.0072 | 0.0224 | 0.0450 | 0.0000 | 7.09 |
| 6 | 0.99 | 0.0089 | 0.0284 | 0.0571 | 0.0000 | 5.60 |
| 7 | 1.09 | 0.0101 | 0.0310 | 0.0623 | 0.0000 | 5.12 |
| 8 | 1.11 | 0.0052 | 0.0162 | 0.0325 | 0.0000 | 9.81 |
| 9 | 1.11 | 0.0061 | 0.0195 | 0.0391 | 0.0000 | 8.18 |
| 10 | 1.27 | 0.0066 | 0.0215 | 0.0433 | 0.0000 | 7.42 |
| 11 | 1.32 | 0.0066 | 0.0219 | 0.0444 | 0.0000 | 7.26 |
| 12 | 1.33 | 0.0078 | 0.0253 | 0.0511 | 0.0000 | 6.28 |
| 13 | 1.36 | 0.0065 | 0.0210 | 0.0423 | 0.0000 | 7.58 |
| 14 | 1.42 | 0.0080 | 0.0271 | 0.0550 | 0.0000 | 5.86 |
| 15 | 1.45 | 0.0071 | 0.0246 | 0.0501 | 0.0000 | 6.46 |
| 16 | 1.56 | 0.0095 | 0.0303 | 0.0611 | 0.0000 | 5.24 |
| 17 | 1.57 | 0.0100 | 0.0340 | 0.0691 | 0.0001 | 4.66 |
| 18 | 1.60 | 0.0077 | 0.0246 | 0.0496 | 0.0000 | 6.45 |
| 19 | 1.69 | 0.0087 | 0.0267 | 0.0536 | 0.0000 | 5.96 |
| 20 | 1.84 | 0.0070 | 0.0225 | 0.0453 | 0.0000 | 7.07 |
| 21 | 1.88 | 0.0071 | 0.0229 | 0.0461 | 0.0000 | 6.95 |
| 22 | 1.90 | 0.0080 | 0.0334 | 0.0694 | 0.0000 | 4.76 |
| 23 | 1.91 | 0.0063 | 0.0250 | 0.0518 | 0.0000 | 6.35 |
| 24 | 1.95 | 0.0142 | 0.0584 | 0.1212 | 0.0000 | 2.72 |
| 25 | 1.95 | 0.0059 | 0.0192 | 0.0389 | 0.0000 | 8.25 |
| 26 | 1.96 | 0.0310 | 0.1531 | 0.3228 | 0.0000 | 1.04 |
| 27 | 1.96 | 0.0247 | 0.1192 | 0.2510 | 0.0000 | 1.33 |
| 28 | 1.99 | 0.0122 | 0.0474 | 0.0978 | 0.0001 | 3.35 |
| 29 | 2.04 | 0.0163 | 0.0550 | 0.1117 | 0.0000 | 2.89 |
| 30 | 2.05 | 0.0087 | 0.0274 | 0.0550 | 0.0001 | 5.80 |
| 31 | 2.07 | 0.0292 | 0.1086 | 0.2224 | 0.0000 | 1.47 |
| 32 | 2.17 | 0.0259 | 0.0988 | 0.2029 | 0.0000 | 1.61 |
| 33 | 2.21 | 0.0199 | 0.0927 | 0.1947 | 0.0000 | 1.72 |
| 34 | 2.25 | 0.0191 | 0.0856 | 0.1790 | 0.0000 | 1.86 |
| 35 | 2.27 | 0.0213 | 0.0968 | 0.2029 | 0.0000 | 1.64 |
| 36 | 2.29 | 0.0196 | 0.0884 | 0.1850 | 0.0000 | 1.80 |
| 37 | 2.32 | 0.0142 | 0.0580 | 0.1202 | 0.0000 | 2.74 |
| 38 | 2.32 | 0.0120 | 0.0453 | 0.0931 | 0.0000 | 3.51 |
| 39 | 2.34 | 0.0110 | 0.0391 | 0.0798 | 0.0000 | 4.07 |
| 40 | 2.35 | 0.0085 | 0.0284 | 0.0575 | 0.0001 | 5.60 |
| 41 | 2.42 | 0.0133 | 0.0507 | 0.1044 | 0.0000 | 3.13 |
| 42 | 2.43 | 0.0097 | 0.0397 | 0.0822 | 0.0000 | 4.01 |
| 43 | 2.43 | 0.0082 | 0.0325 | 0.0673 | 0.0000 | 4.89 |
| 44 | 2.44 | 0.0095 | 0.0371 | 0.0766 | 0.0000 | 4.28 |
| 45 | 2.48 | 0.0131 | 0.0437 | 0.0885 | 0.0000 | 3.64 |
| 46 | 2.66 | 0.0165 | 0.0515 | 0.1034 | 0.0001 | 3.08 |
| 47 | 2.70 | 0.0071 | 0.0233 | 0.0471 | 0.0000 | 6.81 |
| 48 | 2.70 | 0.0077 | 0.0251 | 0.0507 | 0.0000 | 6.33 |
| 49 | 2.80 | 0.0091 | 0.0308 | 0.0623 | 0.0000 | 5.16 |
| 50 | 2.82 | 0.0109 | 0.0357 | 0.0722 | 0.0001 | 4.45 |
| 51 | 2.90 | 0.0211 | 0.0674 | 0.1359 | 0.0000 | 2.36 |
| 52 | 2.93 | 0.0213 | 0.0649 | 0.1301 | 0.0003 | 2.44 |
| 53 | 2.98 | 0.0299 | 0.0893 | 0.1786 | 0.0000 | 1.78 |
| 54 | 3.14 | 0.0276 | 0.0872 | 0.1754 | 0.0000 | 1.83 |
| 55 | 3.14 | 0.0246 | 0.0771 | 0.1551 | 0.0000 | 2.06 |
| 56 | 3.17 | 0.0227 | 0.0713 | 0.1435 | 0.0000 | 2.23 |
| 57 | 3.18 | 0.0220 | 0.0678 | 0.1361 | 0.0000 | 2.35 |
| 58 | 3.30 | 0.0150 | 0.0461 | 0.0926 | 0.0000 | 3.45 |
| 59 | 3.39 | 0.0265 | 0.0774 | 0.1545 | 0.0000 | 2.06 |
| 60 | 3.48 | 0.0180 | 0.0535 | 0.1071 | 0.0000 | 2.97 |
| 61 | 3.54 | 0.0754 | 0.2526 | 0.5113 | 0.0000 | 0.630 |
| 62 | 4.27 | 0.0232 | 0.0684 | 0.1365 | 0.0008 | 2.30 |
| 63 | 4.88 | 0.0083 | 0.0244 | 0.0488 | 0.0000 | 6.51 |
| 64 | 5.02 | 0.0162 | 0.0466 | 0.0930 | 0.0093 | 2.84 |
| 65 | 5.15 | 0.2327 | 0.8536 | 1.7445 | 0.0545 | 0.175 |
| 66 | 5.16 | 0.2123 | 0.7720 | 1.5764 | 0.0553 | 0.192 |
| 67 | 5.23 | 0.2176 | 0.7945 | 1.6231 | 0.0182 | 0.196 |
| 68 | 5.27 | 0.2121 | 0.7712 | 1.5748 | 0.0602 | 0.191 |
| 69 | 5.28 | 0.1710 | 0.6198 | 1.2652 | 0.0356 | 0.243 |
| 70 | 5.34 | 0.0607 | 0.1951 | 0.3936 | 0.0122 | 0.768 |
| 71 | 5.39 | 0.1792 | 0.6502 | 1.3275 | 0.0282 | 0.235 |
| 72 | 5.49 | 0.0212 | 0.0606 | 0.1207 | 0.0065 | 2.37 |
| 73 | 5.87 | 0.1137 | 0.3703 | 0.7482 | 0.0075 | 0.421 |
| 74 | 5.88 | 0.5432 | 1.4608 | 2.8890 | 0.0101 | 0.108 |
| 75 | 5.91 | 0.1150 | 0.3634 | 0.7321 | 0.0112 | 0.425 |
| 76 | 6.14 | 0.0988 | 0.2963 | 0.5930 | 0.0114 | 0.517 |
| 77 | 6.16 | 0.1108 | 0.3291 | 0.6581 | 0.0169 | 0.460 |
| 78 | 6.19 | 0.1261 | 0.3403 | 0.6731 | 0.0429 | 0.415 |
| 79 | 7.03 | 0.0634 | 0.1684 | 0.3323 | 0.1259 | 0.541 |
| 80 | 7.07 | 0.4417 | 1.1564 | 2.2789 | 0.0206 | 0.135 |
| 81 | 7.12 | 0.4512 | 1.1793 | 2.3234 | 0.0167 | 0.133 |
| 82 | 7.19 | 0.7472 | 1.9376 | 3.8140 | 0.0150 | 0.0815 |
| 83 | 7.22 | 0.6813 | 1.7668 | 3.4778 | 0.0177 | 0.0892 |
| 84 | 8.36 | 0.6916 | 1.7023 | 3.3288 | 0.0000 | 0.0935 |

Over the whole mesh at 300 K, with the branches numbered by frequency and the means weighted by heat capacity:

| Branch | Mean THz | Heat capacity (kJ/(m³ K)) | Mean speed (km/s) | Mean width (THz) | Particle conductivity (mW/(m K)) |
| --- | --- | --- | --- | --- | --- |
| 1 | 0.59 | 13.5 | 1.065 | 0.0167 | 78.8 |
| 2 | 0.67 | 13.6 | 1.012 | 0.0165 | 76.9 |
| 3 | 0.79 | 13.6 | 0.928 | 0.0180 | 67.9 |
| 4 | 0.85 | 13.7 | 0.796 | 0.0195 | 37.4 |
| 5 | 0.92 | 13.7 | 0.758 | 0.0206 | 37.6 |
| 6 | 1.01 | 13.7 | 0.555 | 0.0235 | 15.0 |
| 7 | 1.08 | 13.7 | 0.595 | 0.0231 | 20.4 |
| 8 | 1.13 | 13.7 | 0.382 | 0.0215 | 7.2 |
| 9 | 1.18 | 13.7 | 0.541 | 0.0213 | 17.0 |
| 10 | 1.23 | 13.7 | 0.430 | 0.0215 | 8.9 |
| 11 | 1.29 | 13.6 | 0.498 | 0.0228 | 12.4 |
| 12 | 1.34 | 13.6 | 0.419 | 0.0237 | 8.5 |
| 13 | 1.39 | 13.6 | 0.462 | 0.0256 | 13.3 |
| 14 | 1.43 | 13.6 | 0.489 | 0.0256 | 10.1 |
| 15 | 1.47 | 13.6 | 0.380 | 0.0261 | 9.2 |
| 16 | 1.50 | 13.6 | 0.298 | 0.0265 | 4.5 |
| 17 | 1.54 | 13.6 | 0.479 | 0.0253 | 14.6 |
| 18 | 1.58 | 13.6 | 0.422 | 0.0243 | 8.5 |
| 19 | 1.62 | 13.6 | 0.490 | 0.0269 | 11.5 |
| 20 | 1.68 | 13.6 | 0.801 | 0.0253 | 25.3 |
| 21 | 1.76 | 13.6 | 0.841 | 0.0248 | 25.3 |
| 22 | 1.81 | 13.6 | 0.496 | 0.0233 | 9.9 |
| 23 | 1.86 | 13.6 | 0.465 | 0.0271 | 8.0 |
| 24 | 1.89 | 13.6 | 0.437 | 0.0325 | 6.6 |
| 25 | 1.92 | 13.6 | 0.516 | 0.0436 | 9.0 |
| 26 | 1.96 | 13.6 | 0.497 | 0.0540 | 8.1 |
| 27 | 1.99 | 13.6 | 0.347 | 0.0589 | 3.6 |
| 28 | 2.02 | 13.6 | 0.333 | 0.0699 | 2.2 |
| 29 | 2.04 | 13.6 | 0.269 | 0.0786 | 1.1 |
| 30 | 2.07 | 13.6 | 0.310 | 0.0771 | 1.4 |
| 31 | 2.09 | 13.6 | 0.256 | 0.0829 | 0.9 |
| 32 | 2.12 | 13.6 | 0.270 | 0.0799 | 0.9 |
| 33 | 2.14 | 13.6 | 0.301 | 0.0811 | 1.2 |
| 34 | 2.16 | 13.6 | 0.342 | 0.0808 | 1.9 |
| 35 | 2.18 | 13.6 | 0.347 | 0.0817 | 1.8 |
| 36 | 2.22 | 13.6 | 0.436 | 0.0890 | 2.3 |
| 37 | 2.25 | 13.5 | 0.415 | 0.0724 | 2.5 |
| 38 | 2.28 | 13.5 | 0.343 | 0.0653 | 2.1 |
| 39 | 2.31 | 13.5 | 0.329 | 0.0591 | 2.4 |
| 40 | 2.34 | 13.5 | 0.347 | 0.0530 | 2.2 |
| 41 | 2.37 | 13.5 | 0.438 | 0.0491 | 4.1 |
| 42 | 2.42 | 13.5 | 0.256 | 0.0429 | 2.8 |
| 43 | 2.45 | 13.5 | 0.329 | 0.0438 | 2.6 |
| 44 | 2.49 | 13.5 | 0.378 | 0.0408 | 6.1 |
| 45 | 2.60 | 13.5 | 0.759 | 0.0295 | 19.2 |
| 46 | 2.69 | 13.5 | 0.538 | 0.0335 | 12.8 |
| 47 | 2.75 | 13.5 | 0.387 | 0.0322 | 4.4 |
| 48 | 2.78 | 13.5 | 0.318 | 0.0300 | 3.3 |
| 49 | 2.83 | 13.5 | 0.256 | 0.0343 | 1.8 |
| 50 | 2.86 | 13.5 | 0.232 | 0.0363 | 1.4 |
| 51 | 2.92 | 13.4 | 0.135 | 0.0496 | 0.3 |
| 52 | 2.97 | 13.4 | 0.082 | 0.0756 | 0.1 |
| 53 | 3.01 | 13.4 | 0.090 | 0.0696 | 0.1 |
| 54 | 3.13 | 13.4 | 0.153 | 0.0789 | 0.3 |
| 55 | 3.16 | 13.4 | 0.130 | 0.0787 | 0.2 |
| 56 | 3.18 | 13.4 | 0.126 | 0.0749 | 0.2 |
| 57 | 3.21 | 13.4 | 0.209 | 0.0703 | 0.5 |
| 58 | 3.26 | 13.4 | 0.199 | 0.0657 | 0.5 |
| 59 | 3.43 | 13.4 | 0.156 | 0.0708 | 0.3 |
| 60 | 3.46 | 13.4 | 0.153 | 0.0648 | 0.3 |
| 61 | 3.75 | 13.3 | 1.202 | 0.4430 | 2.5 |
| 62 | 4.39 | 13.1 | 1.466 | 0.3049 | 5.7 |
| 63 | 5.01 | 13.0 | 0.366 | 0.1676 | 1.3 |
| 64 | 5.07 | 13.0 | 0.232 | 0.1861 | 0.4 |
| 65 | 5.16 | 12.9 | 0.253 | 0.6637 | 0.2 |
| 66 | 5.19 | 12.9 | 0.234 | 0.6494 | 0.1 |
| 67 | 5.24 | 12.9 | 0.183 | 0.6483 | 0.1 |
| 68 | 5.28 | 12.9 | 0.193 | 0.6726 | 0.1 |
| 69 | 5.32 | 12.9 | 0.186 | 0.6424 | 0.1 |
| 70 | 5.36 | 12.9 | 0.230 | 0.6796 | 0.1 |
| 71 | 5.46 | 12.9 | 0.504 | 0.4582 | 0.5 |
| 72 | 5.56 | 12.8 | 0.911 | 0.3863 | 2.1 |
| 73 | 5.76 | 12.8 | 1.213 | 0.4451 | 2.9 |
| 74 | 5.92 | 12.7 | 0.963 | 0.6569 | 2.0 |
| 75 | 6.03 | 12.7 | 0.835 | 0.6115 | 1.8 |
| 76 | 6.13 | 12.6 | 1.220 | 0.4528 | 3.7 |
| 77 | 6.29 | 12.6 | 1.331 | 0.4689 | 3.8 |
| 78 | 6.59 | 12.5 | 2.178 | 0.4297 | 9.1 |
| 79 | 6.99 | 12.4 | 0.966 | 0.5263 | 1.7 |
| 80 | 7.13 | 12.3 | 0.824 | 1.0991 | 0.7 |
| 81 | 7.27 | 12.3 | 1.236 | 2.1094 | 0.6 |
| 82 | 7.44 | 12.2 | 1.036 | 2.3501 | 0.4 |
| 83 | 7.60 | 12.1 | 1.135 | 2.0396 | 0.5 |
| 84 | 7.85 | 12.0 | 1.175 | 1.2246 | 1.2 |

The heat capacity comes to 1.12 MJ/(m³ K), and the last column to 0.681 W/(m K). The mean mode moves at 0.53 km/s and has a width of 0.24 THz, against a mean spacing between branches of 8.33/84 = 0.099 THz. Weighted by the particle conductivity, the median speed is 1.29 km/s, the median lifetime 7.7 ps and the median mean free path 9.3 nm.

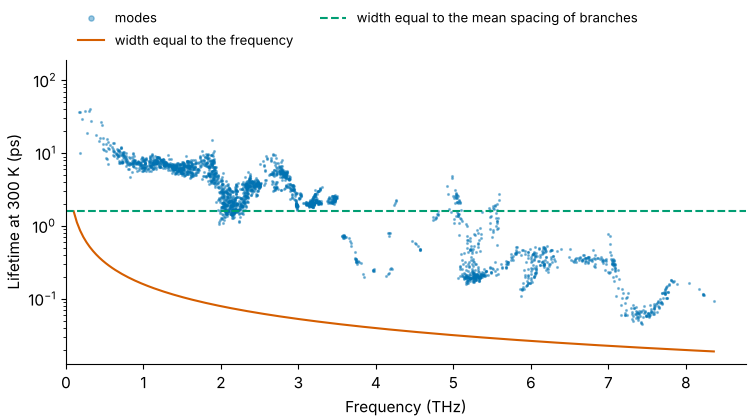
The lifetimes at 300 K of 2,500 modes of S3, picked at random from the mesh's distinct wave vectors. Modes below the dashed line overlap their neighbours, as do some above it where branches crowd. Below the solid line a mode would hardly oscillate, and none of those drawn lies there.

#### The conductivity

Conductivities are in W/(m K). x, y and z are the Cartesian axes in which the conventional cell's unit vectors are a = (−1.000, 0.000, 0.000), b = (0.327, 0.945, 0.000), c = (0.256, −0.146, −0.956).

| T (K) | xx | yy | zz | yz | xz | xy | Mean as particles | Mean between branches | Mean in total | Width ÷ frequency, capped at 100%, mean by heat capacity |
| --- | --- | --- | --- | --- | --- | --- | --- | --- | --- | --- |
| 50 | 7.066 | 6.454 | 1.112 | −0.058 | −0.003 | −0.078 | 4.792 | 0.086 | 4.877 | 0.3% |
| 100 | 3.397 | 3.071 | 0.524 | −0.027 | −0.001 | −0.032 | 2.171 | 0.160 | 2.331 | 1.2% |
| 150 | 2.303 | 2.081 | 0.356 | −0.018 | −0.001 | −0.021 | 1.396 | 0.184 | 1.580 | 2.1% |
| 200 | 1.784 | 1.615 | 0.278 | −0.013 | 0.000 | −0.015 | 1.032 | 0.193 | 1.226 | 3.0% |
| 300 | 1.275 | 1.158 | 0.204 | −0.009 | 0.000 | −0.010 | 0.681 | 0.198 | 0.879 | 4.8% |
| 400 | 1.020 | 0.929 | 0.170 | −0.007 | 0.000 | −0.007 | 0.509 | 0.197 | 0.706 | 6.5% |
| 500 | 0.864 | 0.790 | 0.151 | −0.005 | 0.000 | −0.006 | 0.407 | 0.195 | 0.602 | 8.2% |
| 600 | 0.758 | 0.696 | 0.140 | −0.004 | 0.001 | −0.005 | 0.339 | 0.192 | 0.531 | 9.8% |
| 750 | 0.651 | 0.600 | 0.130 | −0.003 | 0.001 | −0.004 | 0.271 | 0.189 | 0.460 | 12.3% |
| 900 | 0.577 | 0.534 | 0.124 | −0.003 | 0.001 | −0.003 | 0.226 | 0.186 | 0.412 | 14.7% |

At 300 K the principal values are 0.204, 1.16 and 1.28, and the terms between branches give 23% of the mean. From 300 to 600 K the mean goes as T to the power −0.73, where particles with a classical heat capacity would give −1. The value at 50 K hangs on few modes, and is the least sure.

With the heat capacity C, the mean conductivity gives the diffusivity κ/C, which sets how fast a change of temperature spreads, and the effusivity √(κC), which sets how much heat a surface takes up.

| T (K) | κ (W/(m K)) | C (MJ/(m³ K)) | Diffusivity (mm²/s) | Effusivity (W √s/(m² K)) |
| --- | --- | --- | --- | --- |
| 100 | 2.33 | 0.928 | 2.51 | 1470 |
| 300 | 0.879 | 1.12 | 0.787 | 990 |
| 600 | 0.531 | 1.14 | 0.465 | 780 |

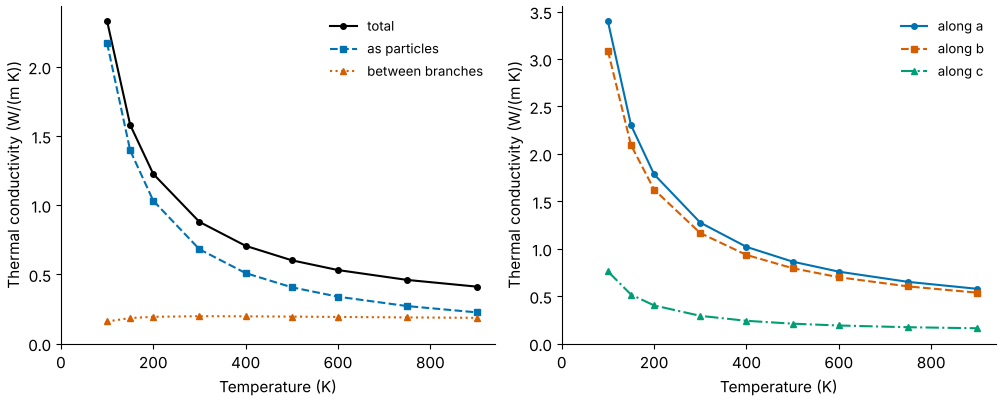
The lattice's thermal conductivity of S3, from the first run (on a mesh, with Lorentzian lines), as the mean over directions with its two parts (left), and in total along the conventional cell's axes (right).

#### Which phonons carry it

| Frequency (THz) | Particle conductivity at 300 K (mW/(m K)) |
| --- | --- |
| 0.00 to 0.42 | 69.1 |
| 0.42 to 0.84 | 196.4 |
| 0.84 to 1.25 | 100.6 |
| 1.25 to 1.67 | 103.3 |
| 1.67 to 2.09 | 90.8 |
| 2.09 to 2.51 | 31.4 |
| 2.51 to 2.93 | 45.6 |
| 2.93 to 3.34 | 2.0 |
| 3.34 to 3.76 | 1.9 |
| 3.76 to 4.18 | 2.7 |
| 4.18 to 4.60 | 3.1 |
| 4.60 to 5.02 | 2.0 |
| 5.02 to 5.44 | 1.5 |
| 5.44 to 5.85 | 5.5 |
| 5.85 to 6.27 | 9.0 |
| 6.27 to 6.69 | 9.4 |
| 6.69 to 7.11 | 4.0 |
| 7.11 to 7.53 | 1.3 |
| 7.53 to 7.94 | 1.4 |
| 7.94 to 8.36 | 0.3 |

| Mean free path up to (nm) | Share of the particle conductivity |
| --- | --- |
| 0.12 | 0.2% |
| 0.24 | 0.5% |
| 0.48 | 1.8% |
| 0.96 | 5.6% |
| 1.9 | 11.2% |
| 3.9 | 20.9% |
| 7.7 | 43.7% |
| 15 | 70.2% |
| 31 | 88.9% |
| 62 | 97.1% |

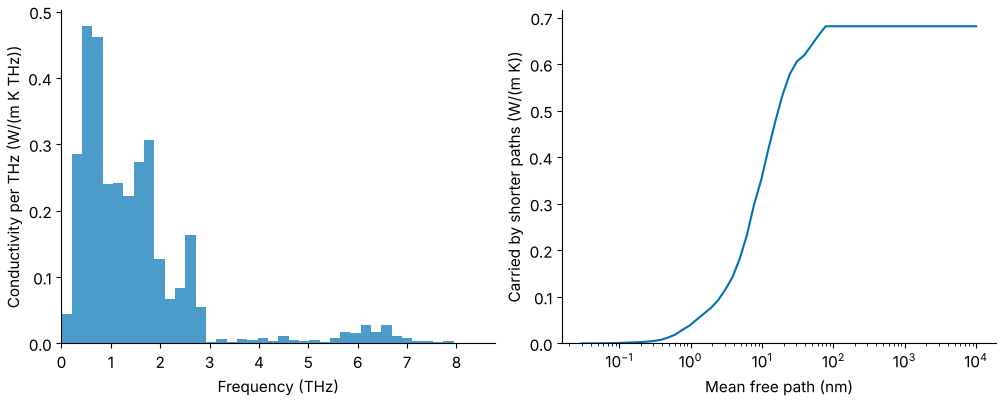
Which phonons of S3 carry the particle part of the conductivity at 300 K, by frequency (left) and accumulated over mean free path (right). Half of it comes from under 1.1 THz, and half from paths shorter than 9.3 nm.

Walls a distance L apart add a rate of about v/L to each mode. This is the mean conductivity with them, taking the terms between branches as unchanged, beside that of an isotopically pure crystal.

| T (K) | Large crystal | L = 10 nm | L = 30 nm | L = 100 nm | L = 1,000 nm | No isotopes |
| --- | --- | --- | --- | --- | --- | --- |
| 100 | 2.33 | 0.777 | 1.23 | 1.74 | 2.24 | 2.34 |
| 300 | 0.879 | 0.558 | 0.697 | 0.802 | 0.870 | 0.881 |
| 600 | 0.531 | 0.418 | 0.475 | 0.510 | 0.529 | 0.532 |

#### Convergence

At 300 K, as means over directions in W/(m K):

| Run | Wave vectors | Range of the constants (Å) | As particles | Between branches | Total |
| --- | --- | --- | --- | --- | --- |
| Main | 216 | 6.62 | 0.681 | 0.198 | 0.879 |
| Coarser mesh | 84 | 6.62 | 0.641 | 0.206 | 0.846 |
| Coarser mesh and shorter range | 84 | 5.41 | 0.695 | 0.205 | 0.900 |

The runs' differences give an error bar on the mean at 300 K. Where the finer mesh gives more, what a mesh misses is taken to go as its spacing.

| Source | Arithmetic | Change (W/(m K)) |
| --- | --- | --- |
| Mesh, carried on to an endless one | (0.879 − 0.846)/(∛(216/84) − 1) | 0.089 |
| Range of the constants | 0.900 − 0.846 | 0.054 |

The root of the sum of their squares is 0.104 W/(m K).

A finite mesh misses the longest sound waves, and relaxation times treat collisions that keep the crystal momentum as if they resisted the flow. Both tend to make the value too low, and leaving out four-phonon scattering and defects makes it too high.

### The polymorph's values

At 300 K the mean is 0.88 ± 0.10 W/(m K). That bar is the mean's alone, and covers the mesh and the range of the third-order constants, but those constants weren't tested against DFT for S3. It doesn't cover the harmonic supercell's size, four-phonon scattering, the shift of frequencies with temperature or defects, which may matter more.

At 300 K S3 conducts 1.28, 1.16 and 0.293 W/(m K) along its conventional axes a, b and c. Half of its particle part comes from mean free paths under 9.3 nm, and grains of 30 nm would bring the mean down to 0.697 W/(m K).

The formula for the coherence counts beating within one layer, chain or molecular unit as flow, even where no force joins that unit to the next. So it can overstate the conductivity across weak bonds, and with it the mean, which the bar doesn't cover. In S3 41% of the rms force at 600 K isn't harmonic, so its values at that temperature and above are rough. No separate long-range electric term is added to the phonons, so the splitting of longitudinal from transverse optical modes is missing at Γ and rough near it. The values are for a perfect crystal, and assume that the phase survives at each temperature.

The mesh misses the longest sound waves, which its part of the bar doesn't cover. In other structures that left the conductivity too low as a rule, most of all when cold.

By direction the mesh's error is larger. At 300 K, the run with sampled wave vectors gives 1.43 ± 0.10, 1.25 ± 0.09 and 0.39 ± 0.05 W/(m K) along a, b and c of S3, against 1.28, 1.16 and 0.293.

## Powder patterns and thermal motion of polymorph S3

DFT here is VASP in r²SCAN+rVV10.

The phonons here are calculated in the learned interatomic potential that was used for the structure search.

A powder pattern is how a laboratory would recognise the phase. The lines' places follow from the cell by Bragg's law, λ = 2d sin θ, and their strengths from the structure factor F = Σ f·exp(−2π² g·U·g)·exp(2πi g·r), summed over the atoms. Here g is the reciprocal vector of length 1/d, r an atom's place, U its tensor of mean square displacements, and f its scattering strength. For X-rays f starts at the atomic number and falls with sin θ/λ, and for neutrons it's a fixed length, which doesn't grow with the atomic number. Both come from standard tables for neutral, natural atoms. The wavelength is set to λ = 1.5406 Å (copper Kα₁) throughout.

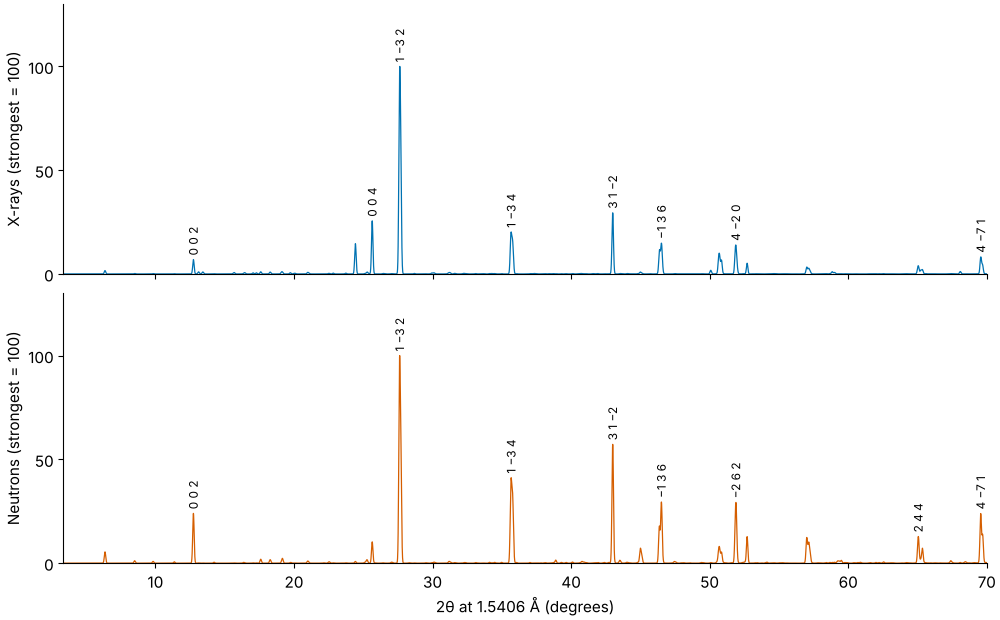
The calculated powder pattern of S3, for X-rays (top) and neutrons (bottom). Lines are given a full width of 0.12°, and some strong peaks are labelled, in the conventional cell of S3, by the reflection that adds the most at their top.

### Polymorph S3

DFT's static cell, in P-1, has a = 7.224, b = 11.042 and c = 14.337 Å, with α = 93.2°, β = 104.3° and γ = 109.1°. The thermal strain comes from the learned potential's phonons in twelve strained cells. To first order it is the elastic compliance times Σ E·γ/V, where E is a mode's energy with its zero-point part, γ its Grüneisen tensor and V the volume. At 300 K that gives 0.74%, 0.75% and 1.05% along a, b and c. The cell then has a = 7.277, b = 11.125 and c = 14.487 Å, with α = 93.2°, β = 104.3° and γ = 109.1°, which is 2.6% larger in volume. The fractional coordinates are left as DFT's.

#### Thermal motion

An atom of mass m has U = Σ E·e·e*/(m·ω²), averaged over the mesh's wave vectors and summed over the branches, where E is a mode's energy with its zero-point part and e the atom's part of its eigenvector. These come from the learned potential's harmonic phonons, on a mesh of 12×8×6. A finite mesh misses a little of the longest waves' motion. At 300 K the distinct sites have the following, in Å², with B = 8π²U for the mean.

| Element and Wyckoff letter | x | y | z | Least U | Middle | Greatest | Mean U | B |
| --- | --- | --- | --- | --- | --- | --- | --- | --- |
| Mg e | 0.5001 | 0.4997 | 0.0000 | 0.0171 | 0.0186 | 0.0268 | 0.0208 | 1.64 |
| Mg i | 0.1003 | 0.7004 | 0.0004 | 0.0171 | 0.0187 | 0.0275 | 0.0211 | 1.66 |
| Mg i | 0.6986 | 0.9002 | 0.9990 | 0.0170 | 0.0188 | 0.0279 | 0.0212 | 1.67 |
| Mg b | 0.0001 | 0.0000 | 0.5000 | 0.0200 | 0.0283 | 0.0288 | 0.0257 | 2.03 |
| Te i | 0.6144 | 0.2281 | 0.5000 | 0.0176 | 0.0203 | 0.0214 | 0.0198 | 1.56 |
| I i | 0.3586 | 0.6743 | 0.8785 | 0.0163 | 0.0181 | 0.0200 | 0.0181 | 1.43 |
| I i | 0.2385 | 0.5223 | 0.1209 | 0.0164 | 0.0178 | 0.0199 | 0.0181 | 1.43 |
| I i | 0.0647 | 0.5718 | 0.3738 | 0.0202 | 0.0331 | 0.0357 | 0.0297 | 2.34 |
| I i | 0.8359 | 0.7247 | 0.1204 | 0.0164 | 0.0176 | 0.0194 | 0.0178 | 1.41 |
| I i | 0.6624 | 0.7760 | 0.3762 | 0.0197 | 0.0231 | 0.0327 | 0.0252 | 1.99 |
| I i | 0.2421 | 0.9749 | 0.3725 | 0.0196 | 0.0218 | 0.0231 | 0.0215 | 1.70 |
| I i | 0.8621 | 0.1748 | 0.3761 | 0.0196 | 0.0224 | 0.0333 | 0.0251 | 1.98 |
| I i | 0.4372 | 0.9232 | 0.1205 | 0.0163 | 0.0179 | 0.0195 | 0.0179 | 1.41 |
| I i | 0.4692 | 0.3789 | 0.3743 | 0.0200 | 0.0339 | 0.0358 | 0.0299 | 2.36 |
| I i | 0.9629 | 0.8760 | 0.8790 | 0.0163 | 0.0180 | 0.0196 | 0.0180 | 1.42 |

| T (K) | Mean U of Mg | Mean U of Te | Mean U of I |
| --- | --- | --- | --- |
| 0 | 0.0044 | 0.0018 | 0.0022 |
| 100 | 0.0086 | 0.0069 | 0.0077 |
| 200 | 0.0150 | 0.0133 | 0.0148 |
| 300 | 0.0218 | 0.0198 | 0.0221 |
| 400 | 0.0288 | 0.0263 | 0.0294 |
| 600 | 0.0429 | 0.0394 | 0.0441 |
| 900 | 0.0641 | 0.0590 | 0.0661 |

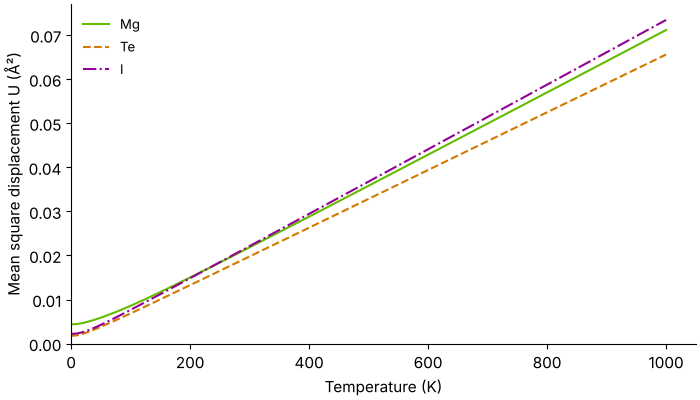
The harmonic mean square displacement along one direction in S3, averaged over directions and over each element's atoms. What remains at 0 K is zero-point motion.

#### The strongest X-ray line, worked through

For −2 1 3, d = 3.2162 Å, so 2θ = 27.72° and sin θ/λ = 0.1555 per Å. Each element's sum is over its atoms in the calculated cell of 28, and holds their phases and thermal factors.

| Element | f (electrons) | Sum, real part | Imaginary part |
| --- | --- | --- | --- |
| Mg | 9.40 | 5.774 | −0.191 |
| Te | 44.48 | 1.928 | −0.058 |
| I | 45.32 | 16.509 | −0.533 |

Adding f times each sum gives |F| = 888.7 electrons. The line's strength is |F|² times the number of equivalent reflections, 2, times the Lorentz and polarisation factor (1 + cos²2θ)/(sin²θ·cos θ) = 32.0. Neutrons have the same form without the factor 1 + cos²2θ.

#### Lines

From 2θ = 3.1° to 70°, 112 distinct reflections reach 1% of the strongest for X-rays or for neutrons. Reflections that overlap are listed apart.

| h k l | d (Å) | 2θ (°) | Equivalents | X-ray F (electrons) | X-ray strength (strongest = 100) | Neutron F (fm) | Neutron strength (strongest = 100) |
| --- | --- | --- | --- | --- | --- | --- | --- |
| 0 0 1 | 13.8833 | 6.36 | 2 | 45.2 | 5.2 | 10.9 | 12.9 |
| 0 1 0 | 10.3957 | 8.50 | 2 | 23.1 | 0.8 | 6.7 | 2.8 |
| 0 1 −1 | 8.9897 | 9.83 | 2 | 23.1 | 0.6 | 6.7 | 2.0 |
| 0 1 1 | 7.7829 | 11.36 | 2 | 23.3 | 0.4 | 6.7 | 1.5 |
| 0 0 2 | 6.9416 | 12.74 | 2 | 188.4 | 22.4 | 45.9 | 57.1 |
| 1 −1 0 | 6.7511 | 13.10 | 2 | 51.8 | 1.6 | 2.2 | 0.1 |
| 1 0 −1 | 6.7399 | 13.13 | 2 | 54.5 | 1.8 | 2.4 | 0.1 |
| 1 0 0 | 6.6010 | 13.40 | 2 | 51.5 | 1.5 | 2.2 | 0.1 |
| −1 1 1 | 6.5835 | 13.44 | 2 | 56.1 | 1.8 | 2.6 | 0.2 |
| 0 1 −2 | 6.2172 | 14.23 | 2 | 23.7 | 0.3 | 6.9 | 1.0 |
| 1 −1 1 | 5.6627 | 15.64 | 2 | 54.2 | 1.2 | 2.4 | 0.1 |
| 1 0 −2 | 5.6385 | 15.70 | 2 | 60.8 | 1.5 | 3.1 | 0.2 |
| 1 0 1 | 5.4024 | 16.39 | 2 | 55.6 | 1.2 | 2.5 | 0.1 |
| −1 1 2 | 5.3776 | 16.47 | 2 | 61.5 | 1.4 | 3.3 | 0.2 |
| 0 2 0 | 5.1979 | 17.04 | 2 | 71.3 | 1.8 | 4.6 | 0.3 |
| 0 2 −1 | 5.1255 | 17.29 | 2 | 71.9 | 1.8 | 4.8 | 0.3 |
| 1 −2 0 | 5.0355 | 17.60 | 2 | 74.7 | 1.8 | 12.7 | 2.3 |
| 1 1 −1 | 5.0340 | 17.60 | 2 | 69.4 | 1.6 | 12.3 | 2.2 |
| 1 1 0 | 4.8527 | 18.27 | 2 | 78.8 | 1.9 | 13.3 | 2.4 |
| −1 2 1 | 4.8429 | 18.30 | 2 | 64.2 | 1.2 | 11.9 | 1.9 |
| 0 2 1 | 4.6456 | 19.09 | 2 | 82.2 | 1.9 | 5.9 | 0.4 |
| 1 −2 1 | 4.6316 | 19.15 | 2 | 78.3 | 1.7 | 13.5 | 2.2 |
| 0 0 3 | 4.6278 | 19.16 | 2 | 25.5 | 0.2 | 12.6 | 1.9 |
| 1 1 −2 | 4.6208 | 19.19 | 2 | 60.7 | 1.0 | 11.5 | 1.6 |
| 0 2 −2 | 4.4949 | 19.74 | 2 | 85.0 | 1.9 | 6.2 | 0.4 |
| 1 1 1 | 4.2316 | 20.98 | 2 | 74.9 | 1.3 | 13.0 | 1.7 |
| −1 2 2 | 4.2178 | 21.05 | 2 | 51.5 | 0.6 | 10.4 | 1.1 |
| 1 −2 2 | 3.9476 | 22.50 | 2 | 61.4 | 0.7 | 11.5 | 1.2 |
| 0 2 2 | 3.8915 | 22.83 | 2 | 81.5 | 1.3 | 6.3 | 0.3 |
| 0 2 −3 | 3.7450 | 23.74 | 2 | 83.5 | 1.2 | 6.7 | 0.4 |
| 1 2 −1 | 3.6414 | 24.43 | 2 | 323.6 | 17.3 | 10.7 | 0.9 |
| 1 −3 0 | 3.6408 | 24.43 | 2 | 316.9 | 16.6 | 9.9 | 0.7 |
| −2 1 1 | 3.6385 | 24.44 | 2 | 290.0 | 13.9 | 6.7 | 0.3 |
| 0 0 4 | 3.4708 | 25.65 | 2 | 743.6 | 82.5 | 59.4 | 24.4 |
| 2 −1 1 | 3.2292 | 27.60 | 2 | 628.7 | 50.5 | 47.3 | 13.4 |
| 1 2 1 | 3.2286 | 27.61 | 2 | 866.1 | 95.8 | 126.5 | 96.3 |
| 1 −3 2 | 3.2268 | 27.62 | 2 | 871.5 | 96.9 | 127.2 | 97.2 |
| −1 3 2 | 3.2216 | 27.67 | 2 | 628.8 | 50.2 | 47.5 | 13.5 |
| 1 2 −3 | 3.2207 | 27.67 | 2 | 624.0 | 49.5 | 47.0 | 13.2 |
| −2 1 3 | 3.2162 | 27.72 | 2 | 888.7 | 100.0 | 129.5 | 100.0 |
| 2 −1 3 | 2.5176 | 35.63 | 2 | 475.4 | 16.6 | 84.2 | 26.5 |
| 1 2 3 | 2.5161 | 35.65 | 2 | 554.3 | 22.6 | 93.9 | 32.8 |
| 1 −3 4 | 2.5147 | 35.68 | 2 | 549.0 | 22.1 | 93.3 | 32.4 |
| −1 3 4 | 2.5097 | 35.75 | 2 | 483.7 | 17.1 | 85.2 | 26.9 |
| 1 2 −5 | 2.5087 | 35.76 | 2 | 489.0 | 17.5 | 85.8 | 27.3 |
| −2 1 5 | 2.5053 | 35.81 | 2 | 541.6 | 21.4 | 92.6 | 31.7 |
| 0 0 6 | 2.3139 | 38.89 | 2 | 67.0 | 0.3 | 32.9 | 3.4 |
| 0 5 −1 | 2.1027 | 42.98 | 2 | 813.5 | 32.2 | 131.5 | 46.0 |
| 3 1 −2 | 2.1014 | 43.01 | 2 | 830.9 | 33.5 | 134.3 | 47.9 |
| −3 4 1 | 2.1010 | 43.02 | 2 | 835.0 | 33.8 | 134.9 | 48.4 |
| 3 1 0 | 2.0138 | 44.98 | 2 | 147.1 | 0.9 | 44.1 | 4.8 |
| 3 −4 1 | 2.0132 | 44.99 | 2 | 141.7 | 0.9 | 43.5 | 4.6 |
| 0 5 1 | 2.0127 | 45.00 | 2 | 111.8 | 0.5 | 38.9 | 3.7 |
| 0 5 −3 | 2.0121 | 45.02 | 2 | 99.0 | 0.4 | 37.2 | 3.4 |
| −3 4 3 | 2.0087 | 45.10 | 2 | 110.5 | 0.5 | 39.3 | 3.8 |
| 3 1 −4 | 2.0087 | 45.10 | 2 | 103.5 | 0.5 | 38.2 | 3.6 |
| 2 −1 5 | 1.9569 | 46.36 | 2 | 737.9 | 22.3 | 123.6 | 35.6 |
| 1 2 5 | 1.9556 | 46.39 | 2 | 461.4 | 8.7 | 38.9 | 3.5 |
| 1 −3 6 | 1.9546 | 46.42 | 2 | 465.4 | 8.8 | 39.4 | 3.6 |
| −1 3 6 | 1.9511 | 46.51 | 2 | 725.2 | 21.4 | 121.8 | 34.4 |
| 1 2 −7 | 1.9503 | 46.53 | 2 | 720.9 | 21.1 | 121.2 | 34.1 |
| −2 1 7 | 1.9482 | 46.58 | 2 | 466.6 | 8.8 | 39.5 | 3.6 |
| 2 4 −2 | 1.8207 | 50.06 | 2 | 232.1 | 1.9 | 8.7 | 0.2 |
| 2 −6 0 | 1.8204 | 50.07 | 2 | 243.6 | 2.0 | 10.2 | 0.2 |
| −4 2 2 | 1.8193 | 50.10 | 2 | 241.9 | 2.0 | 9.4 | 0.2 |
| 3 1 2 | 1.8012 | 50.64 | 2 | 551.8 | 10.2 | 53.4 | 5.7 |
| 3 −4 3 | 1.8005 | 50.66 | 2 | 554.3 | 10.3 | 53.7 | 5.8 |
| 0 5 3 | 1.7989 | 50.71 | 2 | 573.4 | 11.0 | 56.9 | 6.5 |
| 0 5 −5 | 1.7979 | 50.74 | 2 | 573.7 | 11.0 | 56.9 | 6.5 |
| −3 4 5 | 1.7942 | 50.85 | 2 | 556.7 | 10.3 | 54.1 | 5.8 |
| 3 1 −6 | 1.7940 | 50.86 | 2 | 554.5 | 10.2 | 53.9 | 5.8 |
| 2 4 0 | 1.7624 | 51.83 | 2 | 493.6 | 7.7 | 46.2 | 4.1 |
| 4 −2 0 | 1.7620 | 51.85 | 2 | 646.4 | 13.3 | 115.0 | 25.6 |
| 2 −6 2 | 1.7617 | 51.86 | 2 | 490.7 | 7.6 | 45.6 | 4.0 |
| −2 6 2 | 1.7600 | 51.91 | 2 | 639.4 | 13.0 | 113.5 | 24.9 |
| 2 4 −4 | 1.7599 | 51.92 | 2 | 641.1 | 13.0 | 113.6 | 24.9 |
| −4 2 4 | 1.7577 | 51.98 | 2 | 450.9 | 6.4 | 39.5 | 3.0 |
| 0 0 8 | 1.7354 | 52.70 | 2 | 736.7 | 16.6 | 126.9 | 30.3 |
| 4 −2 2 | 1.6146 | 56.99 | 2 | 446.7 | 5.1 | 88.4 | 13.0 |
| 2 4 2 | 1.6143 | 57.00 | 2 | 338.8 | 2.9 | 72.0 | 8.6 |
| 2 −6 4 | 1.6134 | 57.04 | 2 | 350.5 | 3.1 | 73.9 | 9.1 |
| −2 6 4 | 1.6108 | 57.14 | 2 | 402.5 | 4.1 | 81.5 | 11.0 |
| 2 4 −6 | 1.6104 | 57.15 | 2 | 390.5 | 3.9 | 79.6 | 10.5 |
| −4 2 6 | 1.6081 | 57.24 | 2 | 394.1 | 3.9 | 80.8 | 10.8 |
| 1 2 7 | 1.5684 | 58.83 | 2 | 260.9 | 1.6 | 16.7 | 0.4 |
| 1 −3 8 | 1.5677 | 58.86 | 2 | 257.0 | 1.6 | 16.1 | 0.4 |
| −2 1 9 | 1.5634 | 59.04 | 2 | 242.1 | 1.4 | 13.8 | 0.3 |
| 3 1 4 | 1.5591 | 59.21 | 2 | 28.4 | 0.0 | 26.6 | 1.1 |
| 3 −4 5 | 1.5586 | 59.24 | 2 | 33.7 | 0.0 | 27.5 | 1.2 |
| 0 5 5 | 1.5566 | 59.32 | 2 | 25.1 | 0.0 | 25.7 | 1.0 |
| 0 5 −7 | 1.5557 | 59.36 | 2 | 35.4 | 0.0 | 27.3 | 1.2 |
| −3 4 7 | 1.5524 | 59.50 | 2 | 57.9 | 0.1 | 31.1 | 1.5 |
| 3 1 −8 | 1.5521 | 59.51 | 2 | 62.5 | 0.1 | 31.7 | 1.6 |
| 4 −2 4 | 1.4336 | 65.00 | 2 | 351.0 | 2.4 | 31.9 | 1.4 |
| 2 4 4 | 1.4329 | 65.04 | 2 | 566.4 | 6.1 | 108.5 | 16.1 |
| 2 −6 6 | 1.4321 | 65.08 | 2 | 565.5 | 6.1 | 108.6 | 16.1 |
| −2 6 6 | 1.4293 | 65.22 | 2 | 389.0 | 2.9 | 38.3 | 2.0 |
| 2 4 −8 | 1.4288 | 65.25 | 2 | 392.2 | 2.9 | 39.0 | 2.1 |
| −4 2 8 | 1.4267 | 65.35 | 2 | 575.5 | 6.3 | 110.8 | 16.6 |
| 0 0 10 | 1.3883 | 67.40 | 2 | 148.4 | 0.4 | 43.7 | 2.5 |
| 4 3 −1 | 1.3507 | 69.54 | 2 | 495.0 | 4.1 | 100.0 | 12.4 |
| 1 7 0 | 1.3506 | 69.55 | 2 | 482.2 | 3.9 | 97.4 | 11.8 |
| 5 0 −1 | 1.3505 | 69.56 | 2 | 385.8 | 2.5 | 38.9 | 1.9 |
| 4 −7 1 | 1.3503 | 69.57 | 2 | 506.0 | 4.2 | 102.0 | 12.9 |
| 1 −8 3 | 1.3502 | 69.57 | 2 | 491.6 | 4.0 | 99.0 | 12.2 |
| 5 −5 0 | 1.3502 | 69.57 | 2 | 386.4 | 2.5 | 38.8 | 1.9 |
| −1 8 1 | 1.3501 | 69.58 | 2 | 415.3 | 2.9 | 44.5 | 2.5 |
| 1 7 −4 | 1.3499 | 69.59 | 2 | 406.8 | 2.7 | 43.3 | 2.3 |
| 4 3 −5 | 1.3486 | 69.67 | 2 | 379.0 | 2.4 | 38.3 | 1.8 |
| −4 7 3 | 1.3486 | 69.67 | 2 | 387.5 | 2.5 | 39.4 | 1.9 |
| 5 0 −5 | 1.3480 | 69.70 | 2 | 534.4 | 4.7 | 106.8 | 14.1 |
| −5 5 4 | 1.3479 | 69.71 | 2 | 536.5 | 4.8 | 107.3 | 14.3 |

### Limits

As a test, six supercells were drawn from the harmonic phonons' own distribution of displacements, with zero-point motion. This is the rms force that the harmonic constants miss in them, as a share of the whole, at the first of 100, 300 and 600 K where it passes 40%. A large share need not shift an element's mean frequency much.

| T (K) | All atoms of S3 | Mg | Te | I |
| --- | --- | --- | --- | --- |
| 600 | 41% | 49% | 32% | 39% |

Texture, absorption, anomalous scattering and diffuse scattering are left out. In S3 41% of the rms force at 600 K isn't harmonic, so its values at that temperature and above are rough. No separate long-range electric term is added to the phonons, so the splitting of longitudinal from transverse optical modes is missing at Γ and rough near it.
